# Simulated properties of Mn2Si3S9O, polymorph F1 (part 2 of 2)

The nominal charges in Mn2Si3S9O are Mn +4, Si +4, S -2 and O -2. A structure search gave the polymorphs and their orderings their names. “The learned potential” is the interatomic potential of that search. PET-MAD and PET-OMat are open learned potentials, and are named wherever they're used. These logs supplement a report on the compound, whose other calculations supply the inputs that aren't derived here.

F1-1, one ordering of polymorph F1, as relaxed in r²SCAN+rVV10 with no U, in fractional coordinates:
P1; a 6.771, b 7.019, c 8.089, α 102.1, β 96.9, γ 111.6
Mn 0.679 0.921 0.824
Mn 0.163 0.582 0.808
Si 0.267 0.858 0.521
Si 0.506 0.040 0.235
Si 0.195 0.110 0.929
S 0.917 0.712 0.433
S 0.428 0.285 0.166
S 0.980 0.804 0.921
S 0.400 0.140 0.740
S 0.844 0.195 0.370
S 0.502 0.785 0.046
S 0.388 0.642 0.585
S 0.986 0.267 0.897
S 0.829 0.454 0.537
O 0.353 0.952 0.365
Mn has 4 or 5 S at 2.40–2.68 Å; Si has 4 S/O at 1.61–2.18 Å; S–S contacts of 2.07–2.08 Å.
By those neighbours, the Mn polyhedra share corners and edges with one another and form sheets; the Si polyhedra share corners with one another and form chains. All the bonds between cations and anions together form a three-dimensional network.

A calculation below may use another cell or other axes, or relax the structure again.

## Bound pairs of defects in polymorph F1 of Mn₂Si₃S₉O

Defects of opposite charge attract, and two antisites that undo each other can sit side by side. So the cheapest neutral exchanges or pairs of vacancies were put in one cell and relaxed, the first on its chosen site and the second on the nearest site of its kind. A vacancy near its own interstitial wasn't tried. Such a pair may heal, but where it doesn't it can be much cheaper than the two apart. Such a cell is neutral, but its dipole still meets its images. That is taken away as for two point charges, of the size that the two have when apart, in the static permittivity, and half of it joins the error bar, taken at their nominal charges if those are larger.

The supercell of 90 atoms, the settings of VASP's r²SCAN+rVV10+U, the formation energy and the crystal's chemical potentials are those of the native point defects. There the perfect cell's energy was −865.1905 eV, and the band edges gave E_v = 2.492 eV and a gap of 2.39 eV.

### The O-on-S antisite with the S-on-O antisite

The two sites are 3.03 Å apart in the perfect crystal. VASP printed this energy after each step of the relaxation, in eV, and then these last iterations.

```
   1 F= -.85267568E+03 E0= -.85267568E+03  d E =-.677120E-18  mag=     0.0000
   1 F= -.86030329E+03 E0= -.86030329E+03  d E =-.860303E+03  mag=     0.0001
   2 F= -.86284098E+03 E0= -.86284098E+03  d E =-.862841E+03  mag=    -0.0000
   3 F= -.86385439E+03 E0= -.86385439E+03  d E =-.863854E+03  mag=     0.0000
   4 F= -.86431519E+03 E0= -.86431519E+03  d E =-.864315E+03  mag=    -0.0003
   5 F= -.86435996E+03 E0= -.86435996E+03  d E =-.864360E+03  mag=    -0.0002
   6 F= -.86442533E+03 E0= -.86442533E+03  d E =-.864425E+03  mag=     0.0001
   7 F= -.86442246E+03 E0= -.86442246E+03  d E =-.864422E+03  mag=    -0.0001
   8 F= -.86447080E+03 E0= -.86447080E+03  d E =-.864471E+03  mag=     0.0001
   9 F= -.86447087E+03 E0= -.86447087E+03  d E =-.864471E+03  mag=    -0.0000
  10 F= -.86450044E+03 E0= -.86450044E+03  d E =-.864500E+03  mag=     0.0001
  11 F= -.86449740E+03 E0= -.86449740E+03  d E =-.864497E+03  mag=     0.0002
  12 F= -.86451989E+03 E0= -.86451989E+03  d E =-.864520E+03  mag=     0.0000
  13 F= -.86451444E+03 E0= -.86451444E+03  d E =-.864514E+03  mag=     0.0001
  14 F= -.86452895E+03 E0= -.86452895E+03  d E =-.864529E+03  mag=    -0.0000
  15 F= -.86452632E+03 E0= -.86452632E+03  d E =-.864526E+03  mag=    -0.0002
  16 F= -.86452792E+03 E0= -.86452792E+03  d E =-.864528E+03  mag=    -0.0001
  17 F= -.86451367E+03 E0= -.86451367E+03  d E =-.864514E+03  mag=     0.0000
  18 F= -.86453353E+03 E0= -.86453353E+03  d E =-.864534E+03  mag=     0.0000
  19 F= -.86452653E+03 E0= -.86452653E+03  d E =-.864527E+03  mag=     0.0000
  20 F= -.86453670E+03 E0= -.86453670E+03  d E =-.864537E+03  mag=     0.0000
  21 F= -.86452896E+03 E0= -.86452896E+03  d E =-.864529E+03  mag=     0.0000
  22 F= -.86454148E+03 E0= -.86454148E+03  d E =-.864541E+03  mag=    -0.0000
  23 F= -.86453597E+03 E0= -.86453597E+03  d E =-.864536E+03  mag=     0.0000
  24 F= -.86454311E+03 E0= -.86454311E+03  d E =-.864543E+03  mag=     0.0000
  25 F= -.86453734E+03 E0= -.86453734E+03  d E =-.864537E+03  mag=     0.0000
  26 F= -.86454428E+03 E0= -.86454428E+03  d E =-.864544E+03  mag=    -0.0000
  27 F= -.86454149E+03 E0= -.86454149E+03  d E =-.864541E+03  mag=    -0.0000
  28 F= -.86454546E+03 E0= -.86454546E+03  d E =-.864545E+03  mag=     0.0000
  29 F= -.86454023E+03 E0= -.86454023E+03  d E =-.864540E+03  mag=     0.0000
   1 F= -.86454030E+03 E0= -.86454030E+03  d E =-.564074E-13  mag=     0.0000

       N       E                     dE             d eps       ncg     rms          rms(c)
DAV:   1    -0.864540314108E+03   -0.86454E+03   -0.10166E-03  1128   0.132E-01    0.518E-02
DAV:   2    -0.864540350985E+03   -0.36877E-04   -0.68782E-04   984   0.554E-02    0.519E-02
DAV:   3    -0.864540327268E+03    0.23717E-04   -0.44684E-05   688   0.171E-02    0.446E-02
DAV:   4    -0.864540297090E+03    0.30178E-04   -0.45852E-05   680   0.200E-02
   1 F= -.86454030E+03 E0= -.86454030E+03  d E =-.564074E-13  mag=     0.0000

  free  energy   TOTEN  =      -864.54029709 eV
  energy  without entropy=     -864.54029709  energy(sigma->0) =     -864.54029709
```

With the other k-point the same atoms gave this.

```
   1 F= -.86453204E+03 E0= -.86453204E+03  d E =-.104661E-12  mag=    -0.0000
```

Among the native defects, the two relaxed states gave these values.

| State | E_defect − E_perfect (eV) | Far atoms' constant (V) | E_corr (eV) | E_f against the pure elements, at E_F = 0 (eV) |
|---|---|---|---|---|
| O-on-S antisite at 0 | −0.980 | 0.000 | 0.000 | −3.18 |
| S-on-O antisite at 0 | 1.712 | 0.000 | 0.000 | 3.91 |

The pair's cell lies −864.5403 − (−865.1905) = 0.650 eV from the perfect one, and its largest force ended at 0.130 eV/Å. The relaxation and the second sampling of k took 91 min of wall time on 16 CPU cores. Far apart the two are cheapest at charges 0 and 0, where they cost (−0.980) + (0.000) + (1.712) + (0.000) = 0.732 eV, counting each one's difference and its correction. Their binding energy is 0.732 − (0.650) = 0.08 ± 0.03 eV, where a positive value means that they attract. The error bar covers the k-points, the corrections and the three relaxations, and leaves out strain between images and the functional. An exchange adds and removes nothing, so the pair costs 0.65 eV under any conditions.

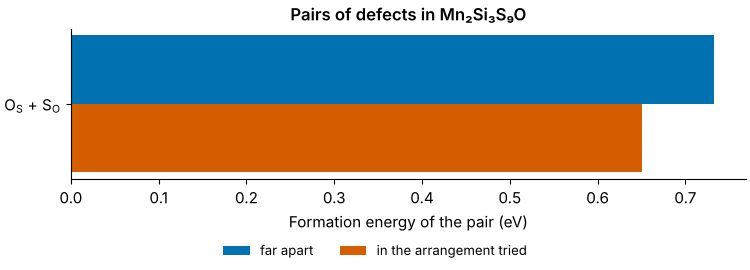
Each neutral pair's formation energy with its two defects far apart, and with the second on the nearest site of its kind to the first one's chosen site, which needn't be the closest pair in the crystal. The difference is their binding energy. A subscript is the site.

One arrangement of each pair was tried: the first defect on its chosen site, and the second on the nearest to that, which needn't be its own best. Another may bind more strongly. Only one start was given to the spins, and they needn't have ended as in the lone defects.

## Optical transitions of the defects in polymorph F1 of Mn₂Si₃S₉O

Light moves an electron faster than the atoms can follow. So a defect absorbs at its level's distance from a band plus the energy by which its new charge then relaxes, and emits at that distance less the relaxation of its old one. Each of those relaxation energies needs one charge calculated with the atoms where the other charge had left them.

The supercell of 90 atoms, the settings of VASP's r²SCAN+rVV10+U, the formation energy and the crystal's chemical potentials are those of the native point defects. There the perfect cell's energy was −865.1905 eV, and the band edges gave E_v = 2.492 eV and a gap of 2.39 eV.

In such a cell the atoms screen the old charge q′, and only the electrons screen the new one, q. A unit charge's images cost 0.3810 eV with the electronic permittivity (as DFT gave it for the dielectric response, with principal values of 3.65, 4.10 and 4.63) and 0.2345 eV with the static one, so the relaxed atoms hold a charge p = −q′(1 − 0.2345/0.3810). After Gake, Kumagai, Freysoldt and Oba, the correction is then the old charge's own, less 0.3810(q′ + p)², plus 0.3810(q + p)², less (q + p)C + (q − q′)C′. C is the constant by which the sudden change of potential at the far atoms differs from a point charge's, and C′ is the old charge's such constant, from its table. That point charge is put on the atom with the largest share of the orbital, if that is over a quarter, and otherwise on the defect. A transition's error bar has those two constants' scatter and the two states' change with k. Levels in the gap were taken with common defects first. The list needn't be complete, and some of its defects may be rare.

### The S-on-O antisite (0/−1)

Among the native defects, the two relaxed states gave these values.

| State | E_defect − E_perfect (eV) | Far atoms' constant (V) | E_corr (eV) | E_f against the pure elements, at E_F = 0 (eV) |
|---|---|---|---|---|
| S-on-O antisite at 0 | 1.712 | 0.000 | 0.000 | 3.91 |
| S-on-O antisite at −1 | 5.901 | −0.155 | 0.080 | 5.69 |

At charge 0, with the atoms of charge −1, VASP ended with these iterations and levels, in eV.

```
       N       E                     dE             d eps       ncg     rms          rms(c)
...
DAV:  15    -0.862199175202E+03   -0.83731E-03   -0.29233E-02  1328   0.381E-01    0.925E-01
DAV:  16    -0.862199831700E+03   -0.65650E-03   -0.65873E-03  1264   0.150E-01    0.717E-01
DAV:  17    -0.862200752726E+03   -0.92103E-03   -0.39499E-03  1408   0.142E-01    0.470E-01
DAV:  18    -0.862202052637E+03   -0.12999E-02   -0.87464E-03  1328   0.176E-01    0.188E-01
DAV:  19    -0.862202329112E+03   -0.27648E-03   -0.16564E-03  1224   0.799E-02    0.204E-01
DAV:  20    -0.862202348637E+03   -0.19525E-04   -0.12442E-04   712   0.257E-02
   1 F= -.86220235E+03 E0= -.86220235E+03  d E =-.348191E-05  mag=     0.0000

  free  energy   TOTEN  =      -862.20234864 eV
  energy  without entropy=     -862.20234515  energy(sigma->0) =     -862.20234690

 spin component 1
 k-point     1 :       0.2300    0.3530   -0.3750
  band No.  band energies     occupation
    289       2.1570      1.00000
    290       2.1920      1.00000
    291       2.2409      1.00000
    292       2.3559      1.00000
    293       2.4294      1.00000
    294       2.5126      1.00000
    295       2.8682      0.00000
    296       5.0098      0.00000
    297       5.1172      0.00000
    298       5.2770      0.00000
    299       5.4493      0.00000
    300       5.5005      0.00000
 spin component 2
 k-point     1 :       0.2300    0.3530   -0.3750
  band No.  band energies     occupation
    289       2.1224      1.00000
    290       2.1875      1.00000
    291       2.2652      1.00000
    292       2.3463      1.00000
    293       2.5098      1.00000
    294       2.6483      0.99997
    295       2.7620      0.00003
    296       5.0082      0.00000
    297       5.0634      0.00000
    298       5.2361      0.00000
    299       5.3634      0.00000
    300       5.4528      0.00000
```

This single point took 8 min of wall time on 16 CPU cores. Its potentials at the atoms were these, and are compared with those of the old charge's relaxed cell. Its atoms are O 1 to 5, Si 6 to 23, S 24 to 78 and Mn 79 to 90.

```
       1 -76.9319       2 -76.9960       3 -76.8041       4 -77.1314       5 -76.8749
       6 -90.1633       7 -90.0820       8 -90.0381       9 -90.1858      10 -90.0366
      11 -90.1286      12 -90.2748      13 -90.1056      14 -89.9249      15 -90.0648
      16 -89.9478      17 -89.9900      18 -90.2469      19 -90.3615      20 -89.9264
      21 -90.1681      22 -89.9577      23 -90.0751      24 -91.1139      25 -91.6879
      26 -91.2606      27 -90.8861      28 -91.2397      29 -92.7116      30 -90.8700
      31 -91.1004      32 -90.8602      33 -92.9037      34 -91.6916      35 -91.0400
      36 -90.7493      37 -91.4550      38 -91.6119      39 -90.7434      40 -90.9481
      41 -90.9074      42 -92.5967      43 -91.9423      44 -91.0545      45 -90.6738
      46 -91.4253      47 -92.0562      48 -90.8043      49 -90.9271      50 -90.7665
      51 -92.8052      52 -91.7884      53 -90.9376      54 -90.7919      55 -91.2028
      56 -91.6757      57 -90.6537      58 -90.9283      59 -90.8607      60 -92.6608
      61 -92.0867      62 -91.0558      63 -90.6927      64 -91.3152      65 -91.8605
      66 -90.9692      67 -90.9773      68 -90.9095      69 -92.8286      70 -91.7892
      71 -90.9301      72 -90.7822      73 -91.4104      74 -91.6587      75 -90.5145
      76 -90.9602      77 -90.8934      78 -92.6268      79 -76.9700      80 -76.9415
      81 -76.8324      82 -76.7278      83 -76.8154      84 -76.6671      85 -76.8257
      86 -76.6932      87 -76.8744      88 -76.6460      89 -76.7868      90 -76.7618
```

Here p = 0.385, and C = 0.050 V with a scatter of 0.038 V, so the correction is 0.080 − 0.3810 × (−0.615)² + 0.3810 × (0.385)² − (0.385)(0.050) − (+1)(−0.155) = +0.127 eV. Charge 0 then relaxes by (−862.2024 + (0.127)) − (−863.4780 + (0.000)) = 1.40 eV.

At charge −1, with the atoms of charge 0, VASP ended with these iterations and levels, in eV.

```
       N       E                     dE             d eps       ncg     rms          rms(c)
...
DAV:  15    -0.858524531936E+03    0.44860E-03   -0.22779E-02  1432   0.306E-01    0.749E-01
DAV:  16    -0.858527499080E+03   -0.29671E-02   -0.11623E-02  1264   0.202E-01    0.433E-01
DAV:  17    -0.858528631477E+03   -0.11324E-02   -0.76340E-04   864   0.698E-02    0.260E-01
DAV:  18    -0.858529485362E+03   -0.85389E-03   -0.70191E-04   936   0.696E-02    0.129E-01
DAV:  19    -0.858529733006E+03   -0.24764E-03   -0.64108E-04   840   0.489E-02    0.991E-02
DAV:  20    -0.858529737191E+03   -0.41854E-05   -0.10072E-04   704   0.244E-02
   1 F= -.85852974E+03 E0= -.85852964E+03  d E =-.190872E-03  mag=     1.0001

  free  energy   TOTEN  =      -858.52973719 eV
  energy  without entropy=     -858.52954632  energy(sigma->0) =     -858.52964176

 spin component 1
 k-point     1 :       0.2300    0.3530   -0.3750
  band No.  band energies     occupation
    290       2.2037      1.00000
    291       2.2463      1.00000
    292       2.3391      1.00000
    293       2.4044      1.00000
    294       2.4894      1.00000
    295       4.9556      0.99786
    296       5.0364      0.00214
    297       5.3302      0.00000
    298       5.4239      0.00000
    299       5.4740      0.00000
    300       5.4912      0.00000
    301       5.5637      0.00000
 spin component 2
 k-point     1 :       0.2300    0.3530   -0.3750
  band No.  band energies     occupation
    289       2.0643      1.00000
    290       2.1412      1.00000
    291       2.2061      1.00000
    292       2.4219      1.00000
    293       2.5073      1.00000
    294       2.6148      1.00000
    295       5.0776      0.00000
    296       5.2227      0.00000
    297       5.4451      0.00000
    298       5.4866      0.00000
    299       5.5387      0.00000
    300       5.5997      0.00000
```

This single point took 7 min of wall time on 16 CPU cores. Its potentials at the atoms were these, and are compared with those of the old charge's relaxed cell. Its atoms are O 1 to 5, Si 6 to 23, S 24 to 78 and Mn 79 to 90.

```
       1 -77.0145       2 -76.9926       3 -76.9303       4 -76.9705       5 -77.0259
       6 -90.0936       7 -89.9814       8 -90.0227       9 -90.2347      10 -90.0987
      11 -90.1165      12 -90.1730      13 -90.0898      14 -90.0146      15 -90.1702
      16 -90.0485      17 -90.0471      18 -90.1546      19 -90.0920      20 -90.0347
      21 -90.2557      22 -90.1257      23 -90.1195      24 -91.0364      25 -91.6659
      26 -91.1197      27 -90.7177      28 -91.4558      29 -91.6094      30 -90.8305
      31 -91.0853      32 -90.8501      33 -92.4849      34 -91.7345      35 -91.0817
      36 -90.8157      37 -91.4766      38 -91.6978      39 -90.8170      40 -91.0548
      41 -90.9720      42 -92.5989      43 -91.6407      44 -91.0733      45 -90.7573
      46 -91.3753      47 -91.7249      48 -90.8284      49 -90.9425      50 -90.8406
      51 -92.4428      52 -91.7631      53 -91.0519      54 -90.8186      55 -91.3590
      56 -91.6739      57 -90.7506      58 -91.0614      59 -90.8802      60 -92.5498
      61 -91.7305      62 -91.1181      63 -90.7200      64 -91.3002      65 -91.6110
      66 -90.8529      67 -90.9644      68 -90.9097      69 -92.4571      70 -91.7438
      71 -91.1204      72 -90.8207      73 -91.5020      74 -91.6714      75 -90.8372
      76 -91.0243      77 -90.9722      78 -92.5421      79 -76.8302      80 -76.6915
      81 -76.8456      82 -76.7852      83 -76.8195      84 -76.6332      85 -76.8589
      86 -76.7404      87 -76.8426      88 -76.6665      89 -76.8563      90 -76.7976
```

Here p = 0.000, and C = −0.137 V with a scatter of 0.092 V, so the correction is 0.000 − 0.3810 × (0.000)² + 0.3810 × (−1.000)² − (−1.000)(−0.137) − (−1)(0.000) = +0.244 eV. Charge −1 then relaxes by (−858.5296 + (0.244)) − (−859.2898 + (0.080)) = 0.92 eV. At these atoms the electron is spread widely enough to count as a band's, so the defect's own relaxation energy may be larger than this.

The level is the difference of the two formation energies, 5.69 − (3.91) = 1.78 eV above the valence band. A carrier spread out at the other charge's atoms, so the marked energies may be only bounds, with no band shape.

| The carrier comes from or goes to the | Zero-phonon line (eV) | Absorption (eV) | Emission (eV) | Width at 300 K (eV) |
|---|---|---|---|---|
| conduction band | 2.39 − 1.78 = 0.61 | 0.61 + 1.40 = 2.02 ± 0.14 | 0.61 − 0.92 = −0.31 ± 0.10 or less (so no light) |  |
| valence band | 1.78 | 1.78 + 0.92 = 2.70 ± 0.10 or more | 1.78 − 1.40 = 0.37 ± 0.14 |  |

### The S interstitial (0/−1)

Among the native defects, the two relaxed states gave these values.

| State | E_defect − E_perfect (eV) | Far atoms' constant (V) | E_corr (eV) | E_f against the pure elements, at E_F = 0 (eV) |
|---|---|---|---|---|
| S interstitial at 0 | −6.875 | 0.000 | 0.000 | 1.00 |
| S interstitial at −1 | −3.055 | −0.158 | 0.077 | 2.41 |

At charge 0, with the atoms of charge −1, VASP ended with these iterations and levels, in eV.

```
       N       E                     dE             d eps       ncg     rms          rms(c)
...
DAV:  14    -0.871433096768E+03    0.11309E-03   -0.39281E-02  1432   0.390E-01    0.852E-01
DAV:  15    -0.871436265317E+03   -0.31685E-02   -0.14786E-02  1448   0.248E-01    0.420E-01
DAV:  16    -0.871436834916E+03   -0.56960E-03   -0.32052E-03  1296   0.114E-01    0.289E-01
DAV:  17    -0.871437640253E+03   -0.80534E-03   -0.13268E-03  1240   0.126E-01    0.148E-01
DAV:  18    -0.871438196947E+03   -0.55669E-03   -0.10732E-03  1024   0.733E-02    0.684E-02
DAV:  19    -0.871438183096E+03    0.13851E-04   -0.11833E-04   720   0.302E-02
   1 F= -.87143818E+03 E0= -.87143818E+03  d E =-.596890E-21  mag=     0.0000

  free  energy   TOTEN  =      -871.43818310 eV
  energy  without entropy=     -871.43818310  energy(sigma->0) =     -871.43818310

 spin component 1
 k-point     1 :       0.2300    0.3530   -0.3750
  band No.  band energies     occupation
    292       2.1986      1.00000
    293       2.2392      1.00000
    294       2.3297      1.00000
    295       2.4263      1.00000
    296       2.5081      1.00000
    297       2.5785      1.00000
    298       3.1516      0.00000
    299       5.0891      0.00000
    300       5.1468      0.00000
    301       5.3465      0.00000
    302       5.4821      0.00000
    303       5.5191      0.00000
 spin component 2
 k-point     1 :       0.2300    0.3530   -0.3750
  band No.  band energies     occupation
    292       2.2728      1.00000
    293       2.3506      1.00000
    294       2.3826      1.00000
    295       2.5053      1.00000
    296       2.5826      1.00000
    297       2.6397      1.00000
    298       3.1454      0.00000
    299       5.0731      0.00000
    300       5.1550      0.00000
    301       5.2867      0.00000
    302       5.4229      0.00000
    303       5.4958      0.00000
```

This single point took 7 min of wall time on 16 CPU cores. Its potentials at the atoms were these, and are compared with those of the old charge's relaxed cell. Its atoms are O 1 to 6, Si 7 to 24, S 25 to 79 and Mn 80 to 91.

```
       1 -76.8931       2 -76.9521       3 -77.1089       4 -76.8722       5 -77.0641
       6 -76.8790       7 -90.1356       8 -90.0416       9 -90.1402      10 -90.1745
      11 -90.0415      12 -90.0135      13 -90.3585      14 -90.1110      15 -89.9839
      16 -90.0452      17 -89.9943      18 -90.0154      19 -90.1674      20 -90.2048
      21 -89.8981      22 -90.1477      23 -90.0387      24 -89.9930      25 -92.4371
      26 -91.0729      27 -91.1015      28 -91.0664      29 -92.4983      30 -90.7266
      31 -90.9845      32 -90.9508      33 -92.2851      34 -91.7229      35 -91.0926
      36 -90.6628      37 -91.4254      38 -91.6311      39 -90.6937      40 -90.8303
      41 -90.8059      42 -92.6024      43 -91.8451      44 -91.0368      45 -90.6882
      46 -91.5106      47 -91.7044      48 -90.8325      49 -91.0264      50 -90.7746
      51 -92.6675      52 -91.7847      53 -90.9939      54 -90.7728      55 -91.3128
      56 -91.5845      57 -90.6888      58 -90.9160      59 -91.0272      60 -92.5893
      61 -91.8266      62 -91.0265      63 -90.6666      64 -91.3994      65 -91.7345
      66 -90.8926      67 -90.9013      68 -90.7593      69 -92.6866      70 -91.7828
      71 -90.8980      72 -90.6944      73 -91.3708      74 -91.6749      75 -90.7263
      76 -90.8406      77 -90.7275      78 -92.6757      79 -91.8395      80 -77.2989
      81 -76.7500      82 -76.9890      83 -76.6731      84 -76.7599      85 -76.6955
      86 -76.6131      87 -76.6987      88 -76.6985      89 -76.6379      90 -76.6813
      91 -76.6556
```

Here p = 0.385, and C = 0.094 V with a scatter of 0.130 V, so the correction is 0.077 − 0.3810 × (−0.615)² + 0.3810 × (0.385)² − (0.385)(0.094) − (+1)(−0.158) = +0.110 eV. Charge 0 then relaxes by (−871.4382 + (0.110)) − (−872.0651 + (0.000)) = 0.74 eV.

At charge −1, with the atoms of charge 0, VASP ended with these iterations and levels, in eV.

```
       N       E                     dE             d eps       ncg     rms          rms(c)
...
DAV:  15    -0.867238046154E+03   -0.32858E-02   -0.20131E-02  1312   0.296E-01    0.629E-01
DAV:  16    -0.867238929611E+03   -0.88346E-03   -0.99415E-03  1544   0.172E-01    0.386E-01
DAV:  17    -0.867240184135E+03   -0.12545E-02   -0.48660E-03  1256   0.140E-01    0.215E-01
DAV:  18    -0.867240741486E+03   -0.55735E-03   -0.77953E-04  1056   0.575E-02    0.168E-01
DAV:  19    -0.867241005194E+03   -0.26371E-03   -0.37554E-04   776   0.597E-02    0.971E-02
DAV:  20    -0.867241131543E+03   -0.12635E-03   -0.62060E-04   960   0.590E-02
   1 F= -.86724113E+03 E0= -.86724106E+03  d E =-.134125E-03  mag=    -1.0001

  free  energy   TOTEN  =      -867.24113154 eV
  energy  without entropy=     -867.24099742  energy(sigma->0) =     -867.24106448

 spin component 1
 k-point     1 :       0.2300    0.3530   -0.3750
  band No.  band energies     occupation
    292       2.2026      1.00000
    293       2.3153      1.00000
    294       2.3969      1.00000
    295       2.5026      1.00000
    296       2.5743      1.00000
    297       2.9344      1.00000
    298       5.0817      0.00000
    299       5.1650      0.00000
    300       5.4347      0.00000
    301       5.4937      0.00000
    302       5.5250      0.00000
    303       5.5471      0.00000
 spin component 2
 k-point     1 :       0.2300    0.3530   -0.3750
  band No.  band energies     occupation
    293       2.3705      1.00000
    294       2.4504      1.00000
    295       2.6283      1.00000
    296       2.7083      1.00000
    297       3.0051      1.00000
    298       4.9172      0.99855
    299       5.0014      0.00145
    300       5.2262      0.00000
    301       5.3557      0.00000
    302       5.4742      0.00000
    303       5.4927      0.00000
    304       5.6259      0.00000
```

This single point took 5 min of wall time on 16 CPU cores. Its potentials at the atoms were these, and are compared with those of the old charge's relaxed cell. Its atoms are O 1 to 6, Si 7 to 24, S 25 to 79 and Mn 80 to 91.

```
       1 -76.9452       2 -77.0057       3 -76.9613       4 -77.0585       5 -77.0357
       6 -77.0744       7 -90.1698       8 -90.0497       9 -90.0031      10 -90.1818
      11 -90.0932      12 -90.0052      13 -90.1093      14 -90.0623      15 -90.1236
      16 -90.1845      17 -90.1811      18 -89.9263      19 -90.2109      20 -89.9680
      21 -90.1182      22 -90.2906      23 -90.1763      24 -90.0546      25 -91.6680
      26 -91.0075      27 -90.6469      28 -91.4140      29 -92.0671      30 -90.7495
      31 -90.9384      32 -90.8682      33 -91.5519      34 -91.8184      35 -91.0513
      36 -90.5492      37 -91.4131      38 -91.7567      39 -90.8092      40 -90.9722
      41 -90.8637      42 -92.6751      43 -91.7958      44 -90.9757      45 -90.8303
      46 -91.3698      47 -91.6559      48 -90.7896      49 -90.9197      50 -90.9563
      51 -92.5802      52 -91.8840      53 -91.1940      54 -90.7999      55 -91.3690
      56 -91.6818      57 -90.8806      58 -91.0608      59 -90.6798      60 -92.6322
      61 -91.6931      62 -91.0639      63 -90.8427      64 -91.4287      65 -91.6267
      66 -90.6384      67 -91.0310      68 -90.9364      69 -92.5046      70 -91.8091
      71 -91.1692      72 -90.7134      73 -91.4847      74 -91.7946      75 -90.9003
      76 -90.7685      77 -90.8329      78 -92.7137      79 -90.4222      80 -76.7580
      81 -76.6244      82 -76.4101      83 -76.6704      84 -76.8302      85 -76.7515
      86 -76.7069      87 -76.5734      88 -76.8282      89 -76.7793      90 -76.7771
      91 -76.6133
```

Here p = 0.000, and C = −0.098 V with a scatter of 0.070 V, so the correction is 0.000 − 0.3810 × (0.000)² + 0.3810 × (−1.000)² − (−1.000)(−0.098) − (−1)(0.000) = +0.283 eV. Charge −1 then relaxes by (−867.2411 + (0.283)) − (−868.2455 + (0.077)) = 1.21 eV. At these atoms the electron is spread widely enough to count as a band's, so the defect's own relaxation energy may be larger than this.

The level is the difference of the two formation energies, 2.41 − (1.00) = 1.40 eV above the valence band. Charge −1 is never the lowest, so it is metastable. A carrier spread out at the other charge's atoms, so the marked energies may be only bounds, with no band shape.

| The carrier comes from or goes to the | Zero-phonon line (eV) | Absorption (eV) | Emission (eV) | Width at 300 K (eV) |
|---|---|---|---|---|
| conduction band | 2.39 − 1.40 = 0.99 | 0.99 + 0.74 = 1.72 ± 0.09 | 0.99 − 1.21 = −0.23 ± 0.08 or less (so no light) |  |
| valence band | 1.40 | 1.40 + 1.21 = 2.62 ± 0.08 or more | 1.40 − 0.74 = 0.67 ± 0.09 |  |

### The S interstitial (+1/0)

Among the native defects, the two relaxed states gave these values.

| State | E_defect − E_perfect (eV) | Far atoms' constant (V) | E_corr (eV) | E_f against the pure elements, at E_F = 0 (eV) |
|---|---|---|---|---|
| S interstitial at +1 | −9.661 | −0.057 | 0.292 | 1.00 |
| S interstitial at 0 | −6.875 | 0.000 | 0.000 | 1.00 |

At charge +1, with the atoms of charge 0, VASP ended with these iterations and levels, in eV.

```
       N       E                     dE             d eps       ncg     rms          rms(c)
...
DAV:  14    -0.874697226609E+03    0.40870E-02   -0.60848E-02  1456   0.574E-01    0.138E+00
DAV:  15    -0.874699386985E+03   -0.21604E-02   -0.20252E-02  1448   0.382E-01    0.669E-01
DAV:  16    -0.874702538827E+03   -0.31518E-02   -0.51606E-03  1280   0.183E-01    0.395E-01
DAV:  17    -0.874703411290E+03   -0.87246E-03   -0.98074E-04  1072   0.883E-02    0.266E-01
DAV:  18    -0.874704604905E+03   -0.11936E-02   -0.11218E-03  1104   0.949E-02    0.140E-01
DAV:  19    -0.874704662475E+03   -0.57570E-04   -0.32078E-04   696   0.593E-02
   1 F= -.87470466E+03 E0= -.87470135E+03  d E =-.661577E-02  mag=     1.0001

  free  energy   TOTEN  =      -874.70466248 eV
  energy  without entropy=     -874.69804671  energy(sigma->0) =     -874.70135459

 spin component 1
 k-point     1 :       0.2300    0.3530   -0.3750
  band No.  band energies     occupation
    292       2.1075      1.00000
    293       2.2406      1.00000
    294       2.2681      1.00000
    295       2.4105      1.00000
    296       2.4771      1.00000
    297       2.5609      1.00000
    298       4.4334      0.00000
    299       5.0895      0.00000
    300       5.1739      0.00000
    301       5.3036      0.00000
    302       5.4389      0.00000
    303       5.5323      0.00000
 spin component 2
 k-point     1 :       0.2300    0.3530   -0.3750
  band No.  band energies     occupation
    291       2.1380      1.00000
    292       2.2458      1.00000
    293       2.2966      1.00000
    294       2.3771      1.00000
    295       2.4633      1.00000
    296       2.5538      0.84928
    297       2.5830      0.15072
    298       4.4666      0.00000
    299       5.1066      0.00000
    300       5.1613      0.00000
    301       5.3360      0.00000
    302       5.4594      0.00000
```

This single point took 6 min of wall time on 16 CPU cores. Its potentials at the atoms were these, and are compared with those of the old charge's relaxed cell. Its atoms are O 1 to 6, Si 7 to 24, S 25 to 79 and Mn 80 to 91.

```
       1 -76.9414       2 -76.8770       3 -77.0119       4 -76.8944       5 -77.2115
       6 -76.8588       7 -90.1823       8 -90.0812       9 -89.9838      10 -90.1275
      11 -89.9653      12 -89.9938      13 -90.2886      14 -90.0525      15 -89.9669
      16 -90.0966      17 -90.0106      18 -90.0634      19 -90.2168      20 -90.3884
      21 -89.9875      22 -90.1156      23 -89.9922      24 -90.0003      25 -92.3490
      26 -91.1841      27 -90.8100      28 -91.3330      29 -93.2964      30 -90.7706
      31 -90.9491      32 -90.7979      33 -92.7665      34 -91.7017      35 -90.9599
      36 -90.6621      37 -91.4197      38 -91.5994      39 -90.7474      40 -90.9481
      41 -90.7831      42 -92.5579      43 -91.8759      44 -91.1077      45 -90.7272
      46 -91.4020      47 -91.7395      48 -90.7739      49 -91.0280      50 -90.8147
      51 -92.7647      52 -91.7740      53 -90.9956      54 -90.8458      55 -91.5429
      56 -91.5760      57 -90.7991      58 -90.9163      59 -91.0863      60 -92.5707
      61 -91.8579      62 -91.0045      63 -90.7628      64 -91.3381      65 -91.7195
      66 -91.1253      67 -91.0053      68 -90.8679      69 -92.7523      70 -91.7422
      71 -90.9823      72 -90.6692      73 -91.3514      74 -91.6768      75 -90.8206
      76 -90.8776      77 -90.8496      78 -92.6582      79 -91.6786      80 -76.7375
      81 -76.8190      82 -77.1368      83 -76.6652      84 -76.7674      85 -76.8088
      86 -76.9036      87 -76.6830      88 -76.7287      89 -76.8084      90 -76.6814
      91 -76.7007
```

Here p = 0.000, and C = 0.117 V with a scatter of 0.068 V, so the correction is 0.000 − 0.3810 × (0.000)² + 0.3810 × (1.000)² − (1.000)(0.117) − (+1)(0.000) = +0.264 eV. Charge +1 then relaxes by (−874.7014 + (0.264)) − (−874.8513 + (0.292)) = 0.12 eV. At these atoms the hole is spread widely enough to count as a band's, so the defect's own relaxation energy may be larger than this.

At charge 0, with the atoms of charge +1, VASP ended with these iterations and levels, in eV.

```
       N       E                     dE             d eps       ncg     rms          rms(c)
...
DAV:  12    -0.871787246370E+03    0.13606E+00   -0.17277E+00  1512   0.286E+00    0.309E+00
DAV:  13    -0.871789234268E+03   -0.19879E-02   -0.17514E-01  1392   0.966E-01    0.135E+00
DAV:  14    -0.871790866437E+03   -0.16322E-02   -0.22639E-02  1576   0.418E-01    0.844E-01
DAV:  15    -0.871792386449E+03   -0.15200E-02   -0.23417E-02  1696   0.337E-01    0.369E-01
DAV:  16    -0.871793856022E+03   -0.14696E-02   -0.64791E-03  1320   0.164E-01    0.292E-01
DAV:  17    -0.871793849206E+03    0.68163E-05   -0.15316E-03  1360   0.122E-01
   1 F= -.87179385E+03 E0= -.87179385E+03  d E =-.906957E-16  mag=     0.0000

  free  energy   TOTEN  =      -871.79384921 eV
  energy  without entropy=     -871.79384921  energy(sigma->0) =     -871.79384921

 spin component 1
 k-point     1 :       0.2300    0.3530   -0.3750
  band No.  band energies     occupation
    292       2.1535      1.00000
    293       2.2209      1.00000
    294       2.3848      1.00000
    295       2.4986      1.00000
    296       2.6022      1.00000
    297       2.6524      1.00000
    298       4.7723      0.00000
    299       5.0879      0.00000
    300       5.1302      0.00000
    301       5.3526      0.00000
    302       5.4328      0.00000
    303       5.4774      0.00000
 spin component 2
 k-point     1 :       0.2300    0.3530   -0.3750
  band No.  band energies     occupation
    292       2.3483      1.00000
    293       2.4054      1.00000
    294       2.4837      1.00000
    295       2.5242      1.00000
    296       2.5638      1.00000
    297       3.2892      1.00000
    298       4.7833      0.00000
    299       5.0338      0.00000
    300       5.1599      0.00000
    301       5.3625      0.00000
    302       5.4131      0.00000
    303       5.4968      0.00000
```

This single point took 5 min of wall time on 16 CPU cores. Its potentials at the atoms were these, and are compared with those of the old charge's relaxed cell. Its atoms are O 1 to 6, Si 7 to 24, S 25 to 79 and Mn 80 to 91.

```
       1 -76.9677       2 -76.9031       3 -77.0380       4 -76.9516       5 -77.1077
       6 -76.9617       7 -90.2579       8 -90.0285       9 -90.0696      10 -90.0710
      11 -90.0631      12 -89.9744      13 -90.2926      14 -90.0930      15 -90.0990
      16 -90.0870      17 -90.1146      18 -89.8678      19 -90.2684      20 -90.1220
      21 -90.0954      22 -90.1854      23 -90.0914      24 -89.9715      25 -92.1722
      26 -91.0933      27 -90.7631      28 -91.4705      29 -92.9290      30 -90.6532
      31 -91.0245      32 -90.9014      33 -92.5033      34 -91.7627      35 -91.0395
      36 -90.4187      37 -91.2743      38 -91.6854      39 -90.8409      40 -90.8316
      41 -90.8088      42 -92.6415      43 -91.9225      44 -90.9282      45 -90.8290
      46 -91.4832      47 -91.7566      48 -90.7843      49 -91.0597      50 -90.9195
      51 -92.7362      52 -91.8440      53 -91.1188      54 -90.7029      55 -91.2732
      56 -91.6482      57 -90.8154      58 -90.9498      59 -90.6739      60 -92.6605
      61 -91.9186      62 -91.0198      63 -90.8128      64 -91.4567      65 -91.7983
      66 -90.5810      67 -91.0466      68 -90.9363      69 -92.7774      70 -91.8080
      71 -91.0967      72 -90.6723      73 -91.3664      74 -91.7849      75 -90.8395
      76 -90.5570      77 -90.7123      78 -92.7816      79 -90.9417      80 -76.8051
      81 -76.7366      82 -76.1255      83 -76.6016      84 -76.8865      85 -76.7433
      86 -76.5752      87 -76.6207      88 -76.8222      89 -76.7942      90 -76.7194
      91 -76.5691
```

Here p = −0.385, and C = −0.057 V with a scatter of 0.040 V, so the correction is 0.292 − 0.3810 × (0.615)² + 0.3810 × (−0.385)² − (−0.385)(−0.057) − (−1)(−0.057) = +0.125 eV. Charge 0 then relaxes by (−871.7939 + (0.125)) − (−872.0651 + (0.000)) = 0.40 eV.

The level is the difference of the two formation energies, 1.00 − (1.00) = 0.00 eV above the valence band. A carrier spread out at the other charge's atoms, so the marked energies may be only bounds, with no band shape.

| The carrier comes from or goes to the | Zero-phonon line (eV) | Absorption (eV) | Emission (eV) | Width at 300 K (eV) |
|---|---|---|---|---|
| conduction band | 2.39 − 0.00 = 2.39 | 2.39 + 0.12 = 2.51 ± 0.07 or more | 2.39 − 0.40 = 1.99 ± 0.05 |  |
| valence band | 0.00 | 0.00 + 0.40 = 0.40 ± 0.05 | 0.00 − 0.12 = −0.12 ± 0.07 or less (so no light) |  |

### Limits

Only two points fix each parabola, so a large change of structure is described roughly. No transition's strength was calculated, nor the rate at which it would pass without light, so these are where bands would lie and not how bright they would be. An absorption above the gap would be hidden by the crystal's own. The error bars leave out the cell's size and the functional. The O-on-S antisite (0/−1) is left out, as the orbital that would be filled or emptied is centred far from the defect.
